# Simulated properties of Y2Si3Se3F30, polymorph S827

The nominal charges in Y2Si3Se3F30 are Y +3, Si +4, Se +4 and F -1. A structure search gave the polymorphs and their orderings their names. “The learned potential” is the interatomic potential of that search. These logs supplement a report on the compound, whose other calculations supply the inputs that aren't derived here.

S827, an ordered state, as relaxed in r²SCAN+rVV10 with no U, in fractional coordinates:
P1; a 5.139, b 5.661, c 19.510, α 97.6, β 93.3, γ 91.0
Y 0.480 0.494 0.098
Y 0.901 0.990 0.119
Si 0.451 0.636 0.816
Si 0.921 0.088 0.687
Si 0.415 0.521 0.560
Se 0.947 0.269 0.950
Se 0.414 0.222 0.276
Se 0.818 0.779 0.400
F 0.000 0.807 0.332
F 0.316 0.485 0.250
F 0.247 0.278 0.349
F 0.693 0.381 0.321
F 0.259 0.452 0.991
F 0.085 0.205 0.635
F 0.116 0.711 0.446
F 0.594 0.675 0.520
F 0.857 0.063 0.441
F 0.315 0.296 0.510
F 0.549 0.895 0.348
F 0.107 0.333 0.115
F 0.717 0.733 0.176
F 0.610 0.235 0.171
F 0.090 0.090 0.230
F 0.823 0.282 0.744
F 0.228 0.764 0.856
F 0.647 0.537 0.869
F 0.601 0.808 0.775
F 0.330 0.425 0.763
F 0.119 0.252 0.876
F 0.722 0.061 0.903
F 0.101 0.037 0.982
F 0.756 0.690 0.042
F 0.680 0.187 0.040
F 0.276 0.832 0.105
F 0.095 0.910 0.723
F 0.681 0.951 0.646
F 0.586 0.441 0.622
F 0.184 0.671 0.589
Y has 7 F at 2.15–2.31 Å; Si has 4 F at 1.56–1.57 Å; Se has 4 F at 1.69–1.97 Å.
By those neighbours, the Y polyhedra share corners and edges with one another and form sheets; no two Si share an anion; no two Se share an anion. All the bonds between cations and anions together form isolated groups and sheets.

A calculation below may use another cell or other axes, or relax the structure again.

## Thermal expansion and heat capacity of polymorph S827

The phonons here are calculated in the learned interatomic potential that was used for the structure search.

### Polymorph S827

The structure (P1, 38 atoms) was taken from DFT and relaxed again in the learned potential, since phonons need a structure at rest in the forces that are used. Its volume went from 14.779 to 15.538 Å³ per atom, a change of 5.1%, and the furthest that an atom moved within the cell was 0.235 Å. The conventional cell is then a = 5.261, b = 5.693 and c = 19.954 Å, with α = 98.0°, β = 93.8° and γ = 90.7°.

The force constants come from moving each of the 38 atoms of the primitive cell by ±0.02 Å along three axes, in a supercell of 2584 atoms. On a mesh of 12×12×4 wave vectors, which avoids Γ, the frequencies reach 32.00 THz and average 10.00 THz. As interpolated, the lowest is imaginary, at 0.32i THz, and the 0.07% of the modes that are imaginary or under 0.1 THz are left out of every sum.

The softest interpolated modes were calculated again in supercells that hold their wave vectors, which are given in the conventional cell's reciprocal axes.

| q | Atoms in the supercell | Lowest mode as interpolated (THz) | Calculated directly (THz) |
| --- | --- | --- | --- |
| (−1/7, 1/7, 1/7) | 266 | 0.33i | 0.39 |
| (0, 0, 1/2) | 76 | 0.32i | 0.15 |

The harmonic modes give the following.

| T (K) | Heat capacity at a fixed cell (J/(K mol of atoms)) | Vibrational entropy (J/(K mol of atoms)) |
| --- | --- | --- |
| 50 | 6.53 | 5.18 |
| 100 | 10.85 | 11.10 |
| 150 | 14.12 | 16.16 |
| 200 | 16.48 | 20.56 |
| 250 | 18.19 | 24.43 |
| 300 | 19.47 | 27.86 |
| 350 | 20.45 | 30.94 |
| 400 | 21.21 | 33.73 |
| 450 | 21.81 | 36.26 |
| 500 | 22.28 | 38.58 |
| 600 | 22.96 | 42.71 |
| 700 | 23.42 | 46.29 |
| 800 | 23.74 | 49.44 |
| 900 | 23.97 | 52.25 |
| 1000 | 24.14 | 54.78 |

As a test, six supercells were drawn from the harmonic phonons' own distribution of displacements, with zero-point motion. This is the rms force that the harmonic constants miss in them, as a share of the whole, at the first of 100, 300 and 600 K where it passes 40%. The test's supercell is smaller than the phonons', and has harmonic constants of its own. A large share need not shift an element's mean frequency much.

| T (K) | All atoms of S827 | F | Si | Se | Y |
| --- | --- | --- | --- | --- | --- |
| 300 | 62% | 70% | 43% | 53% | 28% |

Polymorph S827's thermal expansion couldn't be calculated. To first order, warming to 300 K would strain it by 1.6% in the mean and 3.6% along one direction, and that theory is used only up to 1.7% and 3%. On the 12×12×4 mesh that gives the expansion, which can miss softer modes between its points, its lowest interpolated branch reaches 0.32i THz, and so soft a branch can make the strains from warming far too large. For these phonons DFT's structure of S827 was relaxed afresh in the learned potential, which changed it by 5.1% in volume and up to 0.24 Å in an atom's place. The phonons are those of the result, which can differ from the search's structure too. With the force constants interpolated between the supercell's own wave vectors, S827 has imaginary modes down to 0.33i THz, which are left out of any sum that meets them. At q = (−1/7, 1/7, 1/7) in the conventional cell's reciprocal axes, interpolation gives 0.33i THz, and a supercell that holds that wave vector gives 0.39 THz. So that mode is an artefact of the interpolation. False softness tends to overstate the atoms' thermal motion, and makes other values that hang on the lowest modes less sure. In S827 62% of the rms force at 300 K isn't harmonic, so its values at that temperature and above are rough. No separate long-range electric term is added to the phonons, so the splitting of longitudinal from transverse optical modes is missing at Γ and rough near it. Values above room temperature assume that the phase survives.

## Inelastic neutron scattering of polymorph S827

The phonons here are calculated in the learned interatomic potential that was used for the structure search.

A neutron that creates a phonon loses that phonon's energy, so the scattering at each momentum transfer Q maps the spectrum. For one mode of angular frequency ω and eigenvector e, the strength is |Σ b·exp(−Q·U·Q/2)·(Q·e)/√m|²·(n + 1)·ħ/(2ω). Σ runs over the primitive cell's N atoms, b is the natural element's coherent scattering length in pymatgen's table, U the atom's mean square displacement, m its mass and n the mode's occupation. The dynamical matrix is taken at Q with the atoms' positions in its phases, so e already holds the phase factor through which the atoms interfere. S(Q, E) is the sum of the strengths in an energy bin, averaged over the directions of Q, and divided by N and by the bin's width. Modes under 0.1 THz are left out.

### Polymorph S827

The phonons are the learned potential's, from a supercell of 2584 atoms. In each of 40 shells of Q, 0.25 1/Å thick, 100 vectors were drawn at random. The table gives S(Q, E) in thousandths of fm² per meV and atom, averaged over ranges of Q in 1/Å. Empty rows are skipped. Below the optical modes the scattering comes from few of the vectors, and is the least sure. Warming fills the low modes, but its thermal factor also weakens every one-phonon line, so the warm spectrum can lie under the cold one at high energies.

| Energy (meV) | 20 K, Q 0 to 2 | 20 K, Q 2 to 4 | 20 K, Q 4 to 6 | 20 K, Q 6 to 8 | 20 K, Q 8 to 10 | 300 K, Q 2 to 10 |
| --- | --- | --- | --- | --- | --- | --- |
| 0.0 to 2.6 | 12.4 | 93.9 | 283.7 | 456.9 | 548.0 | 547.3 |
| 2.6 to 5.2 | 18.5 | 153.7 | 405.3 | 556.4 | 782.8 | 426.3 |
| 5.2 to 7.8 | 16.6 | 137.2 | 347.3 | 483.8 | 637.8 | 246.8 |
| 7.8 to 10.4 | 9.1 | 77.6 | 184.1 | 266.0 | 345.6 | 124.2 |
| 10.4 to 13.0 | 6.9 | 53.9 | 129.4 | 202.3 | 271.7 | 89.3 |
| 13.0 to 15.6 | 3.2 | 26.5 | 63.9 | 102.1 | 136.9 | 45.6 |
| 15.6 to 18.2 | 1.4 | 17.5 | 40.0 | 62.9 | 91.1 | 32.2 |
| 18.2 to 20.8 | 1.4 | 14.7 | 36.2 | 58.0 | 80.0 | 26.5 |
| 20.8 to 23.4 | 0.9 | 7.3 | 17.6 | 28.5 | 42.2 | 13.9 |
| 23.4 to 26.0 | 1.4 | 10.2 | 25.2 | 41.6 | 53.8 | 14.0 |
| 26.0 to 28.6 | 0.6 | 5.8 | 13.2 | 22.8 | 32.2 | 8.9 |
| 28.6 to 31.2 | 1.0 | 7.9 | 17.8 | 30.8 | 37.2 | 9.2 |
| 31.2 to 33.8 | 2.8 | 17.7 | 43.3 | 69.5 | 82.4 | 11.9 |
| 33.8 to 36.4 | 1.8 | 10.3 | 25.4 | 44.5 | 57.2 | 10.2 |
| 36.4 to 39.0 | 0.3 | 2.2 | 5.4 | 9.3 | 12.9 | 3.8 |
| 39.0 to 41.6 | 0.3 | 3.0 | 7.9 | 13.3 | 18.4 | 5.3 |
| 41.6 to 44.2 | 1.3 | 7.0 | 19.9 | 32.4 | 43.7 | 10.1 |
| 44.2 to 46.8 | 3.0 | 14.3 | 40.8 | 61.3 | 85.0 | 11.9 |
| 46.8 to 49.3 | 2.5 | 12.5 | 37.6 | 55.9 | 78.8 | 9.7 |
| 49.3 to 51.9 | 1.5 | 6.2 | 16.9 | 28.5 | 38.4 | 6.9 |
| 51.9 to 54.5 | 0.6 | 2.6 | 7.6 | 10.5 | 17.1 | 3.6 |
| 54.5 to 57.1 | 0.3 | 1.2 | 3.8 | 6.5 | 8.5 | 2.2 |
| 57.1 to 59.7 | 0.0 | 0.1 | 0.3 | 0.6 | 0.8 | 0.2 |
| 59.7 to 62.3 | 0.2 | 0.8 | 2.1 | 3.5 | 4.4 | 1.2 |
| 62.3 to 64.9 | 0.2 | 1.0 | 2.4 | 4.2 | 6.3 | 1.2 |
| 64.9 to 67.5 | 0.5 | 2.3 | 5.0 | 8.9 | 12.8 | 2.2 |
| 67.5 to 70.1 | 0.1 | 0.6 | 1.6 | 2.1 | 3.2 | 0.7 |
| 70.1 to 72.7 | 0.3 | 1.7 | 3.3 | 5.4 | 7.7 | 0.7 |
| 72.7 to 75.3 | 0.1 | 0.9 | 1.8 | 3.3 | 4.8 | 0.6 |
| 75.3 to 77.9 | 0.0 | 0.1 | 0.4 | 0.6 | 0.6 | 0.1 |
| 77.9 to 80.5 | 0.2 | 1.3 | 2.8 | 5.2 | 7.1 | 1.0 |
| 88.3 to 90.9 | 0.3 | 2.5 | 4.8 | 9.1 | 12.0 | 1.8 |
| 90.9 to 93.5 | 0.6 | 2.9 | 5.9 | 11.5 | 14.3 | 1.9 |
| 93.5 to 96.1 | 0.3 | 1.5 | 2.9 | 5.9 | 7.2 | 0.7 |
| 98.7 to 101.3 | 1.0 | 2.4 | 6.7 | 12.4 | 15.2 | 1.0 |
| 122.1 to 124.7 | 0.1 | 0.8 | 1.1 | 2.4 | 2.4 | 0.2 |
| 124.7 to 127.3 | 0.3 | 2.8 | 3.6 | 8.5 | 7.8 | 0.8 |
| 127.3 to 129.9 | 0.1 | 1.8 | 2.2 | 5.9 | 4.9 | 0.5 |
| 129.9 to 132.5 | 0.1 | 1.9 | 2.2 | 5.5 | 4.9 | 0.5 |

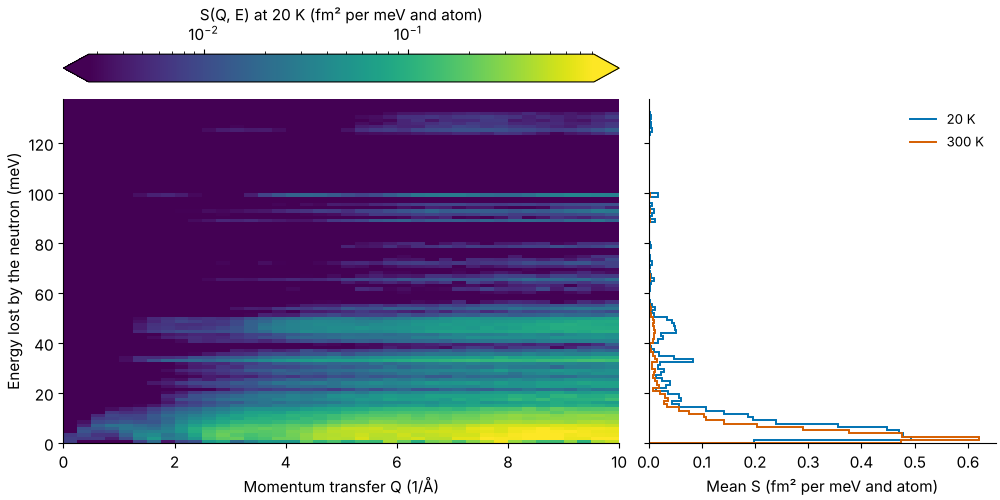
The coherent one-phonon scattering by a powder of S827 at 20 K (left, on a logarithmic scale), and its mean over Q from 2 to 10 1/Å at two temperatures (right). The speckle comes from sampling 100 vectors in each shell of Q.

These are the peaks of the mean spectrum at 20 K. A peak is a bin, 1.30 meV wide, that stands over three combined standard errors above the dip between it and any higher one. The search starts after the first bin that lies wholly above 0.1 THz, and at most the ten highest are listed. The spectrum is highest at 1.9 meV, with S = 0.4935 ±0.0108, but that bin doesn't pass this test, so the table omits it.

| Energy (meV) | THz | S (fm² per meV and atom) | Standard error of S over ten batches of directions |
| --- | --- | --- | --- |
| 17.5 | 4.24 | 0.0614 | ±0.0007 |
| 24.0 | 5.81 | 0.0402 | ±0.0007 |
| 29.2 | 7.07 | 0.0287 | ±0.0005 |
| 33.1 | 8.01 | 0.0840 | ±0.0005 |
| 42.2 | 10.21 | 0.0278 | ±0.0004 |
| 44.8 | 10.83 | 0.0511 | ±0.0005 |
| 53.9 | 13.03 | 0.0130 | ±0.0003 |
| 89.0 | 21.51 | 0.0114 | ±0.0003 |
| 92.9 | 22.45 | 0.0112 | ±0.0002 |
| 99.3 | 24.02 | 0.0183 | ±0.0001 |

### Limits

As a test, six supercells were drawn from the harmonic phonons' own distribution of displacements, with zero-point motion. This is the rms force that the harmonic constants miss in them, as a share of the whole, at the first of 100, 300 and 600 K where it passes 40%. The test's supercell is smaller than the phonons', and has harmonic constants of its own. A large share need not shift an element's mean frequency much.

| T (K) | All atoms of S827 | F | Si | Se | Y |
| --- | --- | --- | --- | --- | --- |
| 300 | 62% | 70% | 43% | 53% | 28% |

The bars cover the sampling alone. Incoherent scattering, absorption, scattering by several phonons and the modes' widths are left out, as is which Q and E an instrument can reach. For these phonons DFT's structure of S827 was relaxed afresh in the learned potential, which changed it by 5.1% in volume and up to 0.24 Å in an atom's place. The phonons are those of the result, which can differ from the search's structure too. With the force constants interpolated between the supercell's own wave vectors, S827 has imaginary modes down to 0.33i THz, which are left out of any sum that meets them. At q = (−1/7, 1/7, 1/7) in the conventional cell's reciprocal axes, interpolation gives 0.33i THz, and a supercell that holds that wave vector gives 0.39 THz. So that mode is an artefact of the interpolation. False softness tends to overstate the atoms' thermal motion, and makes other values that hang on the lowest modes less sure. In S827 62% of the rms force at 300 K isn't harmonic, so its values at that temperature and above are rough. No separate long-range electric term is added to the phonons, so the splitting of longitudinal from transverse optical modes is missing at Γ and rough near it.

## Local structure and the atoms' vibrations of polymorph S827

The phonons here are calculated in the learned interatomic potential that was used for the structure search.

Total scattering and X-ray absorption fine structure see distances between atoms, blurred by vibration. Neighbours tend to move together, so the blur is less than their separate motions would give. For two atoms joined by the unit vector d, the mean square relative displacement is σ² = d·U₁·d + d·U₂·d − 2⟨(d·u₁)(d·u₂)⟩, where U is an atom's own mean square displacement and the last term is summed over all the phonons with their phases.

### Polymorph S827

The phonons are the learned potential's, from a supercell of 2584 atoms and a mesh of 12×12×4 wave vectors. Distances are those of its static structure, with no thermal expansion.

#### Near contacts

Each row is a set of contacts that symmetry makes equal, in the first shell of its two elements. Two elements are listed if their shortest distance is within 1.25 times the larger of their nearest-neighbour distances. A shell ends at the widest gap in their distances that begins within 1.35 times the shortest. σ² is in Å². The last column is the share of the two atoms' separate motion at 300 K that their moving together removes.

| Pair | Length (Å) | In the primitive cell | σ² at 20 K | σ² at 100 K | σ² at 200 K | σ² at 300 K | σ² at 450 K | σ² at 600 K | Correlation |
| --- | --- | --- | --- | --- | --- | --- | --- | --- | --- |
| Si–F | 1.549 | 1 | 0.0015 | 0.0015 | 0.0015 | 0.0015 | 0.0016 | 0.0018 | 99% |
| Si–F | 1.549 | 1 | 0.0015 | 0.0015 | 0.0015 | 0.0015 | 0.0016 | 0.0018 | 98% |
| Si–F | 1.551 | 1 | 0.0015 | 0.0015 | 0.0015 | 0.0015 | 0.0017 | 0.0018 | 99% |
| Si–F | 1.552 | 1 | 0.0015 | 0.0015 | 0.0015 | 0.0015 | 0.0017 | 0.0018 | 99% |
| Si–F | 1.552 | 1 | 0.0015 | 0.0015 | 0.0015 | 0.0015 | 0.0017 | 0.0018 | 98% |
| Si–F | 1.553 | 1 | 0.0015 | 0.0015 | 0.0015 | 0.0015 | 0.0017 | 0.0018 | 99% |
| Si–F | 1.554 | 1 | 0.0015 | 0.0015 | 0.0015 | 0.0016 | 0.0017 | 0.0019 | 98% |
| Si–F | 1.554 | 1 | 0.0015 | 0.0015 | 0.0015 | 0.0016 | 0.0017 | 0.0019 | 98% |
| Si–F | 1.554 | 1 | 0.0015 | 0.0015 | 0.0015 | 0.0016 | 0.0017 | 0.0019 | 98% |
| Si–F | 1.556 | 1 | 0.0015 | 0.0015 | 0.0015 | 0.0016 | 0.0017 | 0.0019 | 99% |
| Si–F | 1.558 | 1 | 0.0015 | 0.0015 | 0.0015 | 0.0016 | 0.0017 | 0.0019 | 98% |
| Si–F | 1.559 | 1 | 0.0015 | 0.0015 | 0.0015 | 0.0016 | 0.0017 | 0.0019 | 99% |
| Se–F | 1.673 | 1 | 0.0015 | 0.0015 | 0.0015 | 0.0016 | 0.0018 | 0.0021 | 99% |
| Se–F | 1.682 | 1 | 0.0015 | 0.0015 | 0.0016 | 0.0017 | 0.0019 | 0.0022 | 98% |
| Se–F | 1.683 | 1 | 0.0015 | 0.0015 | 0.0016 | 0.0016 | 0.0019 | 0.0022 | 97% |
| Se–F | 1.683 | 1 | 0.0015 | 0.0015 | 0.0015 | 0.0016 | 0.0019 | 0.0022 | 98% |
| Se–F | 1.683 | 1 | 0.0015 | 0.0015 | 0.0016 | 0.0017 | 0.0019 | 0.0022 | 96% |
| Se–F | 1.687 | 1 | 0.0015 | 0.0015 | 0.0016 | 0.0017 | 0.0019 | 0.0023 | 97% |
| Se–F | 1.738 | 1 | 0.0018 | 0.0018 | 0.0018 | 0.0020 | 0.0024 | 0.0029 | 96% |
| Se–F | 1.767 | 1 | 0.0019 | 0.0020 | 0.0021 | 0.0023 | 0.0029 | 0.0035 | 95% |
| Se–F | 1.784 | 1 | 0.0019 | 0.0020 | 0.0021 | 0.0024 | 0.0030 | 0.0036 | 98% |
| Se–F | 1.812 | 1 | 0.0021 | 0.0022 | 0.0024 | 0.0027 | 0.0035 | 0.0043 | 98% |
| Se–F | 1.917 | 1 | 0.0027 | 0.0028 | 0.0033 | 0.0041 | 0.0054 | 0.0069 | 91% |
| Se–F | 1.937 | 1 | 0.0028 | 0.0029 | 0.0034 | 0.0042 | 0.0057 | 0.0072 | 92% |
| Y–F | 2.152 | 1 | 0.0025 | 0.0026 | 0.0030 | 0.0036 | 0.0048 | 0.0061 | 83% |
| Y–F | 2.165 | 1 | 0.0025 | 0.0026 | 0.0031 | 0.0037 | 0.0050 | 0.0063 | 84% |
| Y–F | 2.180 | 1 | 0.0026 | 0.0028 | 0.0033 | 0.0041 | 0.0055 | 0.0070 | 79% |
| Y–F | 2.184 | 1 | 0.0029 | 0.0029 | 0.0034 | 0.0042 | 0.0057 | 0.0073 | 87% |
| Y–F | 2.194 | 1 | 0.0027 | 0.0028 | 0.0034 | 0.0043 | 0.0057 | 0.0073 | 81% |
| Y–F | 2.194 | 1 | 0.0029 | 0.0030 | 0.0036 | 0.0045 | 0.0060 | 0.0077 | 88% |
| Y–F | 2.201 | 1 | 0.0030 | 0.0031 | 0.0036 | 0.0046 | 0.0062 | 0.0079 | 88% |
| Y–F | 2.202 | 1 | 0.0030 | 0.0031 | 0.0036 | 0.0045 | 0.0061 | 0.0078 | 86% |
| Y–F | 2.234 | 1 | 0.0031 | 0.0033 | 0.0040 | 0.0051 | 0.0069 | 0.0089 | 83% |
| Y–F | 2.235 | 1 | 0.0032 | 0.0033 | 0.0041 | 0.0052 | 0.0071 | 0.0092 | 83% |
| Y–F | 2.255 | 1 | 0.0033 | 0.0035 | 0.0044 | 0.0056 | 0.0078 | 0.0101 | 84% |
| Y–F | 2.266 | 1 | 0.0034 | 0.0037 | 0.0046 | 0.0060 | 0.0083 | 0.0108 | 83% |
| Y–F | 2.304 | 1 | 0.0037 | 0.0041 | 0.0055 | 0.0073 | 0.0103 | 0.0134 | 86% |
| Y–F | 2.312 | 1 | 0.0037 | 0.0042 | 0.0058 | 0.0078 | 0.0110 | 0.0143 | 85% |

Where a shell is narrow, a measurement sees its thermal σ² and the static variance of its lengths added together. By kind, and split at any gap of over 0.2 Å, these are:

| Pair | Contacts in the primitive cell | Mean length (Å) | Static variance (Å²) | Thermal σ² at 20 K (Å²) | At 300 K | Range of lengths (Å) | Range of σ² at 300 K |
| --- | --- | --- | --- | --- | --- | --- | --- |
| Si–F | 12 | 1.553 | 0.0000 | 0.0015 | 0.0015 | 1.549 to 1.559 | 0.0015 to 0.0016 |
| Se–F | 12 | 1.754 | 0.0080 | 0.0019 | 0.0023 | 1.673 to 1.937 | 0.0016 to 0.0042 |
| Y–F | 14 | 2.220 | 0.0023 | 0.0030 | 0.0050 | 2.152 to 2.312 | 0.0036 to 0.0078 |

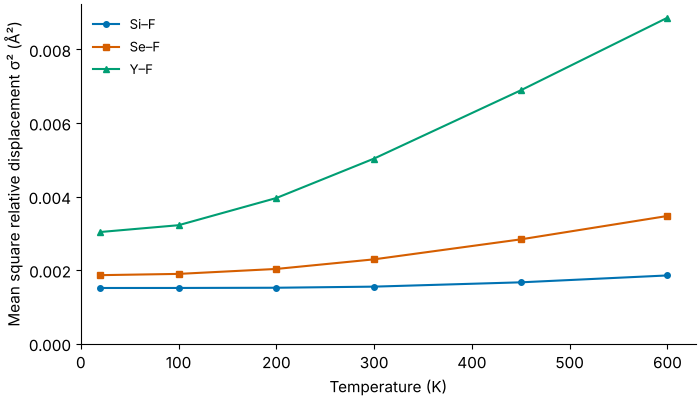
The mean σ² of each kind of near contact in S827. A stiff bond has a small value that rises slowly.

#### Pair distribution

Every pair within 13.5 Å adds a Gaussian of variance σ² at its distance. With ρᵢⱼ(r) the pairs of two elements per Å and per atom, each counted from both of its atoms, ρ the atoms per Å³ and w an element's weight, G(r) = Σ wᵢ·wⱼ·ρᵢⱼ(r)/(⟨w⟩²·r) − 4πr·ρ. Here ρ = 1/15.539. For X-rays w is taken as the atomic number, and for neutrons it is the natural element's scattering length in pymatgen's table. At 300 K, in 1/Å²:

| r (Å) | X-rays | neutrons |
| --- | --- | --- |
| 1.20 | −0.97 | −0.97 |
| 1.30 | −1.05 | −1.05 |
| 1.40 | −1.13 | −1.13 |
| 1.50 | 0.07 | −0.03 |
| 1.60 | 0.67 | 0.42 |
| 1.70 | 2.31 | 1.31 |
| 1.80 | 0.03 | −0.38 |
| 1.90 | −0.84 | −1.03 |
| 2.00 | −1.24 | −1.34 |
| 2.10 | −0.32 | −0.83 |
| 2.20 | 1.75 | 0.50 |
| 2.30 | 0.48 | 0.16 |
| 2.40 | −0.22 | 0.53 |
| 2.50 | 0.03 | 1.49 |
| 2.60 | −0.32 | 0.95 |
| 2.70 | −0.80 | 0.07 |
| 2.80 | −0.71 | 0.26 |
| 2.90 | −0.68 | 0.35 |
| 3.00 | −0.81 | 0.11 |
| 3.10 | −1.01 | −0.27 |
| 3.20 | −1.21 | −0.59 |
| 3.30 | −1.36 | −0.82 |
| 3.40 | −1.33 | −0.96 |
| 3.50 | −0.63 | −0.86 |
| 3.60 | −0.45 | −0.75 |
| 3.70 | −0.64 | −0.81 |
| 3.80 | −0.72 | −0.83 |
| 3.90 | 0.28 | −0.47 |
| 4.00 | 1.17 | −0.10 |
| 4.10 | 1.47 | 0.15 |
| 4.20 | 2.09 | 0.53 |
| 4.30 | 1.85 | 0.69 |
| 4.40 | 1.04 | 0.53 |
| 4.50 | 0.73 | 0.45 |
| 4.60 | 0.71 | 0.52 |
| 4.70 | 0.80 | 0.64 |
| 4.80 | 0.87 | 0.70 |
| 4.90 | 0.89 | 0.73 |
| 5.00 | 0.84 | 0.75 |
| 5.10 | 0.76 | 0.77 |
| 5.20 | 0.71 | 0.74 |
| 5.30 | 0.47 | 0.62 |
| 5.40 | 0.07 | 0.43 |
| 5.50 | −0.05 | 0.28 |
| 5.60 | 0.25 | 0.22 |
| 5.70 | 0.45 | 0.12 |
| 5.80 | 0.15 | −0.08 |
| 5.90 | −0.16 | −0.26 |
| 6.00 | −0.25 | −0.39 |
| 6.10 | −0.19 | −0.45 |
| 6.20 | −0.08 | −0.44 |
| 6.30 | −0.13 | −0.41 |
| 6.40 | −0.45 | −0.47 |
| 6.50 | −0.77 | −0.51 |
| 6.60 | −0.79 | −0.45 |
| 6.70 | −0.59 | −0.34 |
| 6.80 | −0.46 | −0.28 |
| 6.90 | −0.53 | −0.30 |
| 7.00 | −0.63 | −0.32 |
| 7.10 | −0.64 | −0.30 |
| 7.20 | −0.59 | −0.25 |
| 7.30 | −0.49 | −0.19 |
| 7.40 | −0.27 | −0.09 |
| 7.50 | 0.16 | 0.10 |
| 7.60 | 0.83 | 0.37 |
| 7.70 | 1.48 | 0.60 |
| 7.80 | 1.44 | 0.59 |
| 7.90 | 0.86 | 0.40 |
| 8.00 | 0.31 | 0.18 |

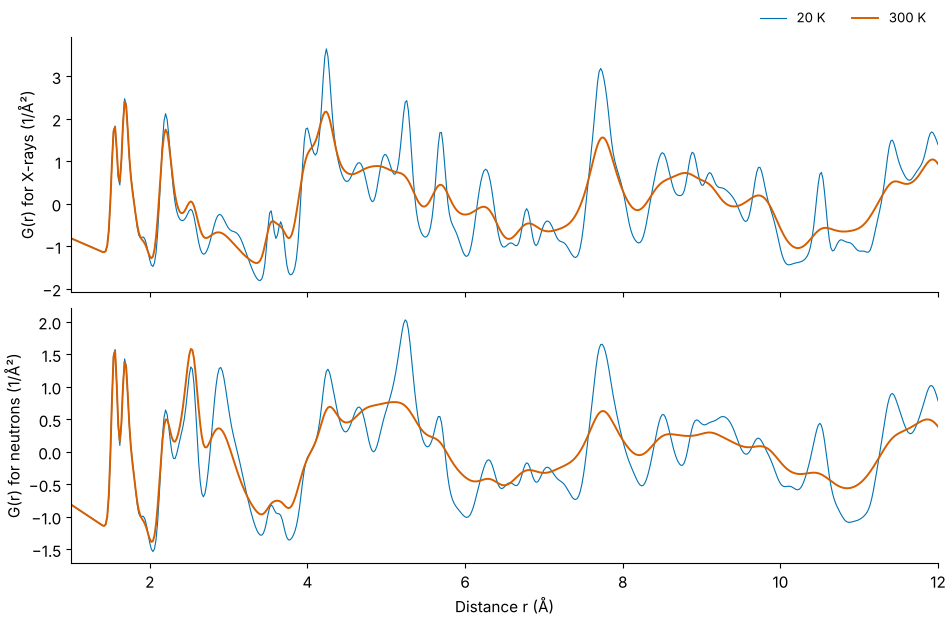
The reduced pair distribution function of S827 at 20 and 300 K, weighted for X-rays and for neutrons. The peaks' widths come from harmonic vibration alone, with no instrument's blur.

#### Kinetic energies and isotopes

An atom's kinetic energy K is half of its share of every mode's energy, and its mean force constant is its mass times its mean square angular frequency. K exceeds the classical 3kT/2 by an amount that, when hot, goes as the force constant over the mass, so among one element's sites the stiffest draws the heavy isotopes most. Modes too soft to count elsewhere are given their classical energy here. For a nominal isotope one unit heavier than the element's mean mass m, whether or not it has one, ln β = (K/kT − 3/2)/(m + 1), to first order in the mass. For the first site below at 300 K that is (51.448/25.852 − 1.5)/(19.00 + 1) = 24.51×10⁻³. Between two phases at equilibrium the difference of their 1000 ln β is the vibrational part of the fractionation, per thousand. In the heaviest elements the nucleus's size matters more.

| Element | Atoms | Nearest neighbour (Å) | K at 20 K (meV) | K at 300 K | K at 600 K | Force constant (N/m) | 1000 ln β at 300 K | At 600 K |
| --- | --- | --- | --- | --- | --- | --- | --- | --- |
| F | 1 | 1.673 | 32.740 | 51.448 | 84.608 | 222 | 24.51 | 6.82 |
| F | 1 | 1.682 | 34.259 | 51.441 | 84.540 | 219 | 24.49 | 6.75 |
| F | 1 | 1.683 | 33.031 | 50.995 | 84.310 | 212 | 23.63 | 6.53 |
| F | 1 | 1.767 | 27.622 | 47.561 | 82.273 | 146 | 16.99 | 4.56 |
| F | 1 | 1.937 | 25.628 | 45.546 | 81.093 | 108 | 13.09 | 3.42 |
| F | 1 | 1.554 | 31.674 | 52.241 | 85.417 | 254 | 26.04 | 7.60 |
| F | 1 | 1.784 | 26.226 | 47.307 | 82.136 | 142 | 16.50 | 4.43 |
| F | 1 | 1.559 | 31.709 | 52.035 | 85.255 | 248 | 25.64 | 7.45 |
| F | 1 | 1.683 | 31.425 | 50.813 | 84.228 | 209 | 23.28 | 6.45 |
| F | 1 | 1.549 | 31.533 | 52.444 | 85.576 | 260 | 26.43 | 7.76 |
| F | 1 | 1.812 | 26.027 | 46.652 | 81.743 | 129 | 15.23 | 4.05 |
| F | 1 | 2.165 | 25.665 | 45.697 | 81.195 | 112 | 13.38 | 3.52 |
| F | 1 | 2.184 | 26.550 | 45.691 | 81.153 | 110 | 13.37 | 3.48 |
| F | 1 | 2.234 | 26.240 | 45.379 | 80.984 | 105 | 12.77 | 3.32 |
| F | 1 | 1.917 | 25.507 | 45.533 | 81.093 | 108 | 13.07 | 3.42 |
| F | 1 | 1.552 | 32.252 | 52.443 | 85.542 | 258 | 26.43 | 7.72 |
| F | 1 | 1.549 | 31.966 | 52.511 | 85.612 | 261 | 26.56 | 7.79 |
| F | 1 | 1.558 | 31.610 | 52.056 | 85.281 | 249 | 25.68 | 7.47 |
| F | 1 | 1.552 | 31.942 | 52.356 | 85.495 | 256 | 26.26 | 7.68 |
| F | 1 | 1.554 | 32.101 | 52.371 | 85.487 | 256 | 26.29 | 7.67 |
| F | 1 | 1.687 | 32.624 | 50.850 | 84.225 | 209 | 23.35 | 6.45 |
| F | 1 | 1.738 | 29.166 | 48.733 | 82.962 | 168 | 19.25 | 5.23 |
| F | 1 | 1.683 | 33.805 | 51.286 | 84.458 | 216 | 24.19 | 6.68 |
| F | 1 | 2.201 | 26.375 | 45.498 | 81.046 | 107 | 13.00 | 3.38 |
| F | 1 | 2.235 | 26.436 | 45.349 | 80.962 | 104 | 12.71 | 3.29 |
| F | 1 | 2.152 | 24.675 | 45.503 | 81.103 | 109 | 13.01 | 3.43 |
| F | 1 | 1.553 | 31.746 | 52.304 | 85.462 | 255 | 26.16 | 7.65 |
| F | 1 | 1.554 | 31.929 | 52.300 | 85.449 | 255 | 26.16 | 7.63 |
| F | 1 | 1.556 | 31.683 | 52.212 | 85.387 | 252 | 25.98 | 7.57 |
| F | 1 | 1.551 | 31.732 | 52.287 | 85.456 | 255 | 26.13 | 7.64 |
| Si | 1 | 1.549 | 57.737 | 70.567 | 96.896 | 941 | 42.28 | 12.86 |
| Si | 1 | 1.552 | 57.747 | 70.623 | 96.934 | 943 | 42.35 | 12.89 |
| Si | 1 | 1.549 | 57.544 | 70.537 | 96.873 | 939 | 42.24 | 12.85 |
| Se | 1 | 1.683 | 24.716 | 47.293 | 82.239 | 609 | 4.12 | 1.13 |
| Se | 1 | 1.682 | 24.853 | 47.190 | 82.169 | 599 | 4.07 | 1.12 |
| Se | 1 | 1.673 | 24.654 | 47.660 | 82.453 | 637 | 4.30 | 1.18 |
| Y | 1 | 2.165 | 19.303 | 42.880 | 79.676 | 302 | 1.76 | 0.46 |
| Y | 1 | 2.152 | 19.241 | 42.868 | 79.670 | 302 | 1.76 | 0.45 |

### Limits

As a test, six supercells were drawn from the harmonic phonons' own distribution of displacements, with zero-point motion. This is the rms force that the harmonic constants miss in them, as a share of the whole, at the first of 100, 300 and 600 K where it passes 40%. The test's supercell is smaller than the phonons', and has harmonic constants of its own. A large share need not shift an element's mean frequency much.

| T (K) | All atoms of S827 | F | Si | Se | Y |
| --- | --- | --- | --- | --- | --- |
| 300 | 62% | 70% | 43% | 53% | 28% |

The motion is harmonic, so the peaks are symmetric. These values have no error bar of their own. For these phonons DFT's structure of S827 was relaxed afresh in the learned potential, which changed it by 5.1% in volume and up to 0.24 Å in an atom's place. The phonons are those of the result, which can differ from the search's structure too. With the force constants interpolated between the supercell's own wave vectors, S827 has imaginary modes down to 0.33i THz, which are left out of any sum that meets them. At q = (−1/7, 1/7, 1/7) in the conventional cell's reciprocal axes, interpolation gives 0.33i THz, and a supercell that holds that wave vector gives 0.39 THz. So that mode is an artefact of the interpolation. False softness tends to overstate the atoms' thermal motion, and makes other values that hang on the lowest modes less sure. In S827 62% of the rms force at 300 K isn't harmonic, so its values at that temperature and above are rough. No separate long-range electric term is added to the phonons, so the splitting of longitudinal from transverse optical modes is missing at Γ and rough near it.
